# Simulated properties of Np4P3Cl7, polymorph S21

The nominal charges in Np4P3Cl7 are Np +4, P -3 and Cl -1. A structure search gave the polymorphs and their orderings their names. “The learned potential” is the interatomic potential of that search. PET-MAD and PET-OMat are open learned potentials, and are named wherever they're used. Our DFT code, like VASP, is a plane-wave DFT code. r²SCAN+EpsX is a hybrid whose share of exact exchange is set by the crystal's calculated ε∞. These logs supplement a report on the compound, whose other calculations supply the inputs that aren't derived here.

S21, an ordered state, as partly relaxed in r²SCAN+rVV10 with no U, in fractional coordinates:
P1; a 3.998, b 10.436, c 26.186, α 88.2, β 85.7, γ 79.4
Np 0.825 0.586 0.160
Np 0.944 0.270 0.261
Np 0.717 0.634 0.309
Np 0.040 0.218 0.115
Np 0.155 0.537 0.515
Np 0.221 0.321 0.643
Np 0.002 0.706 0.648
Np 0.877 0.117 0.495
Np 0.502 0.552 0.800
Np 0.567 0.340 0.929
Np 0.844 0.763 0.947
Np 0.721 0.169 0.795
P 0.429 0.422 0.106
P 0.306 0.498 0.243
P 0.467 0.347 0.184
P 0.754 0.359 0.562
P 0.576 0.545 0.598
P 0.105 0.367 0.764
P 0.620 0.506 0.680
P 0.971 0.515 0.883
P 0.146 0.329 0.846
Cl 0.631 0.057 0.083
Cl 0.407 0.582 0.989
Cl 0.482 0.132 0.309
Cl 0.266 0.746 0.120
Cl 0.074 0.060 0.198
Cl 0.689 0.794 0.228
Cl 0.253 0.901 0.993
Cl 0.314 0.296 0.456
Cl 0.813 0.396 0.354
Cl 0.782 0.149 0.683
Cl 0.653 0.617 0.449
Cl 0.466 0.978 0.447
Cl 0.002 0.801 0.546
Cl 0.356 0.089 0.571
Cl 0.129 0.773 0.352
Cl 0.306 0.998 0.780
Cl 0.062 0.272 0.000
Cl 0.943 0.724 0.760
Cl 0.723 0.074 0.898
Cl 0.370 0.783 0.871
Cl 0.417 0.877 0.663
Np has 6 to 10 P/Cl at 2.65–3.41 Å (uncounted ones from 3.41); P–P contacts of 2.16–2.21 Å.
By those neighbours, the Np polyhedra share corners, edges and faces with one another and form chains. All the bonds between cations and anions together form chains.

A calculation below may use another cell or other axes, or relax the structure again.

## Magnetism of Np4P3Cl7, polymorph S21

These runs look for the magnetic ground state. They fix a Hubbard U, try several fillings of the open shells, and go on to compare spin orders where there are any to compare.

Starting structure, polymorph S21, from a relaxation in r²SCAN+rVV10 that didn't meet its tolerances
atoms  volume (Å³ an atom)
42     25.497

Our DFT code, linear response in r²SCAN+U, polymorph S21, in a first state, with U in = Np 4.0 eV, cell repeated 2×1×1
Crystal: 84 atoms, lattice volume = 2141.769 Å³
The response gave no U.

Mean energy of the shell's filled levels (eV), polymorph S21, and the U at which r²SCAN+U meets HSE06: U in + (HSE06 − at U in) / (at U in + 1 − at U in)
element  measured from                       HSE06  at U in  at U in + 1  U (eV)
Np       the mean of the filled Cl p levels  2.986  1.302    0.786        0.73

Our DFT code, linear response in r²SCAN+U, polymorph S21, in the lowest state of the search below, with U in = Np 0.73 eV, cell repeated 2×1×1
Crystal: 84 atoms, lattice volume = 2141.769 Å³
The response gave no U.

Mean energy of the shell's filled levels (eV), polymorph S21, and the U at which r²SCAN+U meets HSE06: U in + (HSE06 − at U in) / (at U in + 1 − at U in)
element  measured from                       HSE06  at U in  at U in + 1  U (eV)
Np       the mean of the filled Cl p levels  2.986  2.977    2.467        0.71

U by element, polymorph S21. The U used comes from the state before the last search, as the mean over that element's sites, and the last column is how far it moves when recalculated in that search's lowest state
element  U used (eV)  from              change (eV)
Np       0.73         matched to HSE06  -0.02

Occupation-matrix control in r²SCAN+U, polymorph S21, Np with 4 electrons: 64 of 64 starts converged (its two orbital bases give 63 distinct high-spin fillings), and the lowest 10 are listed
start                                  above lowest (eV an ion)  gap (eV)  moments (μB)
↑ xz2 yz2 xyz x(x2-3y2), ↓ none        0.0000                    0.05      Np |m| 3.55 to 3.71
↑ z3 x(y2-z2) y(z2-x2) xyz, ↓ none     0.0002                    0.05      Np |m| 3.55 to 3.71
↑ y3 z3 x(y2-z2) xyz, ↓ none           0.0016                    0.06      Np |m| 3.55 to 3.70
↑ x3 x(y2-z2) y(z2-x2) xyz, ↓ none     0.0020                    0.04      Np |m| 3.55 to 3.71
↑ z3 xz2 x(x2-3y2) y(3x2-y2), ↓ none   0.0020                    0.04      Np |m| 3.55 to 3.71
↑ y3 x(y2-z2) z(x2-y2) xyz, ↓ none     0.0024                    0.05      Np |m| 3.55 to 3.71
↑ x3 z3 x(y2-z2) xyz, ↓ none           0.0028                    0.06      Np |m| 3.57 to 3.71
↑ z3 xz2 z(x2-y2) xyz, ↓ none          0.0033                    0.06      Np |m| 3.56 to 3.71
↑ xz2 xyz x(x2-3y2) y(3x2-y2), ↓ none  0.0036                    0.04      Np |m| 3.56 to 3.71
↑ y3 x(y2-z2) y(z2-x2) xyz, ↓ none     0.0045                    0.05      Np |m| 3.56 to 3.71

The routes to the ground state at that U, polymorph S21. Each is named for its start, which the run is free to leave. The fillings tried have the nominal charge's count of electrons, or one within an electron of it. Where none of them beat the state that the search began with, an element's lowest filling is that state's
route                          E (eV)         gap (eV)  moments (μB)
lowest of all                  -204530.73294  0.046     Np |m| 3.55 to 3.71
each element's lowest filling  -204530.39777  0.051     Np |m| 3.57 to 3.72
Our code's search              -204527.41748  0.029     Np |m| 0.00 to 3.70
U-ramping                      not converged            none

Unlike fillings after relaxation of the cell and atoms in r²SCAN+U+D4, polymorph S21. The spin orders are calculated on filling 2
state      atoms  volume (Å³ an atom)  space group  E (eV)         gap (eV)  moments (μB)
filling 1  42     26.157               P1           -204534.34326  0.037     Np |m| 0.09 to 3.71
filling 2  42     26.327               P1           -204534.5963   0.369     Np |m| 1.87 to 3.70
filling 3  42     25.973               P1           -204531.99228  0.281     Np |m| 0.02 to 3.69

The same in HSE06+D4, polymorph S21
state      E (eV)         gap (eV)  moments (μB)
filling 2  -204338.32201  0.874     Np |m| 3.60 to 3.72
filling 1  -204336.9396   0.731     Np |m| 0.07 to 3.72
filling 3  -204338.12814  0.0       Np |m| 3.54 to 3.72

The primitive cell to which the supercells and wavevectors below refer, and its spins, polymorph S21.
An atom of Np ended this relaxation with a far smaller moment than the search's lowest state has, so this is probably an excited state, and what is calculated from it is unreliable
a =   4.0251  -0.0441  -0.0118  (Å; length 4.025)
b =   1.9925  10.3894   0.1974  (Å; length 10.581)
c =   2.1120  -0.1704  26.3776  (Å; length 26.463)
element  fractional position   moment (μB)
Np       0.8263 0.5854 0.1566  +3.67
Np       0.9519 0.2705 0.2610  +3.63
Np       0.7230 0.6339 0.3043  +3.61
Np       0.0452 0.2130 0.1142  +3.61
Np       0.1489 0.5391 0.5184  -1.91
Np       0.2263 0.3193 0.6459  +3.70
Np       0.9988 0.7060 0.6501  +3.60
Np       0.8676 0.1344 0.4965  -1.87
Np       0.4943 0.5518 0.7988  +3.70
Np       0.5644 0.3390 0.9290  +3.67
Np       0.8473 0.7572 0.9459  +3.71
Np       0.7202 0.1662 0.7955  +3.59

Our DFT code, HSE06, polymorph S21, the lowest order, run in supercell 100/010/001
Crystal: 42 atoms, lattice volume = 1105.754 Å³
Magnetization: 0.0000 μB (186.0000 up, 186.0000 down)
Absolute magnetization: 49.6750 μB (∫|ρ↑−ρ↓|, with the PAW one-centre terms)
E sigma→0 (E₀):  -204323.464095 eV

Our DFT code, HSE06, polymorph S21, a rival (uudduudduudd in 100/010/001), run in supercell 100/010/001
Crystal: 42 atoms, lattice volume = 1105.754 Å³
Magnetization: 0.0000 μB (186.0000 up, 186.0000 down)
Absolute magnetization: 49.6664 μB (∫|ρ↑−ρ↓|, with the PAW one-centre terms)
E sigma→0 (E₀):  -204323.462849 eV

The lowest order after its own relaxation in r²SCAN+U+D4, polymorph S21
state         atoms  volume (Å³ an atom)  space group  E (eV)         gap (eV)  moments (μB)
lowest order  42     26.212               P1           -204536.60738  0.357     Np |m| 3.59 to 3.71



Our DFT code, the run with spin–orbit coupling, polymorph S21. Fully relativistic potentials give this energy a zero of its own.
r²SCAN+U gives a shell that isn't half full too little orbital moment, in an f shell by several times, so its orbital and total moments here are unreliable
Magnetization: |M| = 0.0122 μB,  M = (+0.0094, +0.0061, +0.0048) μB
E sigma→0 (E₀):  -204176.338072 eV
E sigma→0 (E₀):  -204176.338099 eV
--- Hubbard shell moments (per corrected site; Tr N in electrons; μ in μ_B) ---
  shell 0 (Np): Tr N=4.1678  μ_S=(+3.7424, +0.0002, -0.0026)  μ_L=(-1.4103, -0.0136, +0.0184)  μ=(+2.3321, -0.0134, +0.0158)
  shell 1 (Np): Tr N=4.1730  μ_S=(+3.7289, -0.0037, -0.0040)  μ_L=(-1.3730, +0.0191, +0.0115)  μ=(+2.3559, +0.0153, +0.0075)
  shell 2 (Np): Tr N=4.1784  μ_S=(-3.7440, -0.0014, -0.0006)  μ_L=(+1.4469, +0.0025, +0.0013)  μ=(-2.2971, +0.0011, +0.0007)
  shell 3 (Np): Tr N=4.1715  μ_S=(-3.7305, +0.0026, -0.0046)  μ_L=(+1.4150, -0.0142, +0.0072)  μ=(-2.3155, -0.0116, +0.0026)
  shell 4 (Np): Tr N=4.1824  μ_S=(-3.7485, +0.0069, +0.0004)  μ_L=(+1.3864, -0.0240, +0.0066)  μ=(-2.3622, -0.0172, +0.0069)
  (the other shells' lines are left out)

Our DFT code, high-frequency dielectric tensor by linear response in HSE06, polymorph S21, and the hybrid's share of exact exchange
  7.355   -0.193   -0.016
 -0.193    4.373    0.223
 -0.017    0.222    4.892
3 / trace = 3 / 16.620 = 0.181
Our DFT code warned that the k-mesh looks too coarse for this response.

### Limits

An order is the lowest only among the collinear ones that were tried, and on the one state of the open shells that they started from. Any temperature is for classical spins with fitted couplings. For an open f shell that isn't half filled, those leave out the shell's large anisotropy, and the temperature is no prediction.

## Inelastic neutron scattering of polymorph S21

The potential here is PET-OMat (pet-omat-s v1.0.0), an open one that learned PBE and covers these elements. It has no spin–orbit coupling, and no bar covers that. Np is given a mass of 237.05, and the heat and damage of radioactive decay are left out.

A neutron that creates a phonon loses that phonon's energy, so the scattering at each momentum transfer Q maps the spectrum. For one mode of angular frequency ω and eigenvector e, the strength is |Σ b·exp(−Q·U·Q/2)·(Q·e)/√m|²·(n + 1)·ħ/(2ω). Σ runs over the primitive cell's N atoms, b is the natural element's coherent scattering length in pymatgen's table, U the atom's mean square displacement, m its mass and n the mode's occupation. The dynamical matrix is taken at Q with the atoms' positions in its phases, so e already holds the phase factor through which the atoms interfere. S(Q, E) is the sum of the strengths in an energy bin, averaged over the directions of Q, and divided by N and by the bin's width. Modes under 0.1 THz are left out.

### Polymorph S21

The phonons are PET-OMat's, from a supercell of 378 atoms. In each of 40 shells of Q, 0.25 1/Å thick, 100 vectors were drawn at random. The table gives S(Q, E) in thousandths of fm² per meV and atom, averaged over ranges of Q in 1/Å. Empty rows are skipped. Below the optical modes the scattering comes from few of the vectors, and is the least sure. Warming fills the low modes, but its thermal factor also weakens every one-phonon line, so the warm spectrum can lie under the cold one at high energies.

| Energy (meV) | 20 K, Q 0 to 2 | 20 K, Q 2 to 4 | 20 K, Q 4 to 6 | 20 K, Q 6 to 8 | 20 K, Q 8 to 10 | 300 K, Q 2 to 10 |
| --- | --- | --- | --- | --- | --- | --- |
| 0.0 to 1.4 | 17.7 | 196.0 | 425.2 | 826.4 | 1166.9 | 2736.6 |
| 1.4 to 2.9 | 8.7 | 133.8 | 250.2 | 467.2 | 677.6 | 1131.0 |
| 2.9 to 4.3 | 5.6 | 82.4 | 196.7 | 367.2 | 519.3 | 621.4 |
| 4.3 to 5.7 | 6.2 | 84.6 | 198.0 | 366.5 | 557.8 | 528.1 |
| 5.7 to 7.2 | 7.9 | 98.7 | 259.3 | 442.3 | 598.1 | 512.3 |
| 7.2 to 8.6 | 11.4 | 129.3 | 320.0 | 540.4 | 769.5 | 503.3 |
| 8.6 to 10.0 | 16.0 | 157.0 | 410.7 | 706.6 | 983.5 | 578.3 |
| 10.0 to 11.4 | 13.6 | 117.6 | 288.4 | 517.9 | 727.1 | 370.3 |
| 11.4 to 12.9 | 7.5 | 57.4 | 135.7 | 231.3 | 326.8 | 157.0 |
| 12.9 to 14.3 | 5.1 | 33.2 | 84.9 | 154.6 | 210.8 | 81.6 |
| 14.3 to 15.7 | 4.1 | 23.2 | 68.8 | 110.0 | 152.3 | 57.6 |
| 15.7 to 17.2 | 6.2 | 36.7 | 97.1 | 157.4 | 229.3 | 83.7 |
| 17.2 to 18.6 | 5.9 | 41.3 | 95.3 | 164.6 | 235.7 | 88.4 |
| 18.6 to 20.0 | 12.8 | 87.9 | 219.8 | 390.5 | 551.2 | 214.7 |
| 20.0 to 21.5 | 13.9 | 91.4 | 229.9 | 420.5 | 581.2 | 221.3 |
| 21.5 to 22.9 | 10.9 | 70.1 | 175.5 | 300.7 | 440.0 | 156.5 |
| 22.9 to 24.3 | 8.7 | 54.0 | 130.2 | 236.8 | 357.0 | 114.7 |
| 24.3 to 25.7 | 10.6 | 59.9 | 164.5 | 282.3 | 420.6 | 132.7 |
| 25.7 to 27.2 | 4.5 | 29.1 | 71.1 | 126.1 | 184.3 | 59.1 |
| 27.2 to 28.6 | 8.3 | 45.4 | 115.3 | 206.7 | 309.6 | 90.7 |
| 28.6 to 30.0 | 9.9 | 53.8 | 137.4 | 243.1 | 364.4 | 107.4 |
| 30.0 to 31.5 | 3.7 | 19.5 | 49.1 | 87.7 | 125.6 | 36.6 |
| 31.5 to 32.9 | 1.0 | 5.3 | 14.3 | 25.4 | 35.6 | 8.5 |
| 32.9 to 34.3 | 0.6 | 3.0 | 7.7 | 14.4 | 21.1 | 4.7 |
| 41.5 to 42.9 | 0.5 | 1.9 | 5.7 | 11.1 | 13.6 | 4.3 |
| 45.8 to 47.2 | 0.8 | 3.0 | 10.3 | 17.1 | 27.0 | 8.4 |
| 50.1 to 51.5 | 0.9 | 3.1 | 9.7 | 17.3 | 22.7 | 7.1 |
| 54.3 to 55.8 | 0.4 | 1.2 | 4.5 | 7.4 | 11.2 | 3.0 |

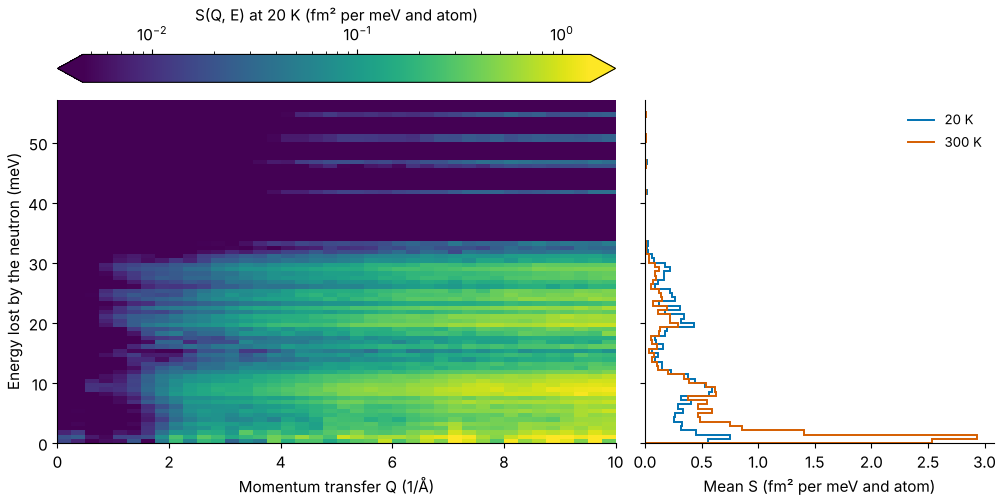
The coherent one-phonon scattering by a powder of S21 at 20 K (left, on a logarithmic scale), and its mean over Q from 2 to 10 1/Å at two temperatures (right). The speckle comes from sampling 100 vectors in each shell of Q.

These are the peaks of the mean spectrum at 20 K. A peak is a bin, 0.72 meV wide, that stands over three combined standard errors above the dip between it and any higher one. The search starts after the first bin that lies wholly above 0.1 THz, and at most the ten highest are listed. The spectrum is highest at 1.1 meV, with S = 0.7525 ±0.0478, but that bin doesn't pass this test, so the table omits it.

| Energy (meV) | THz | S (fm² per meV and atom) | Standard error of S over ten batches of directions |
| --- | --- | --- | --- |
| 5.4 | 1.30 | 0.3400 | ±0.0065 |
| 6.8 | 1.64 | 0.4096 | ±0.0044 |
| 8.9 | 2.16 | 0.5966 | ±0.0046 |
| 14.7 | 3.54 | 0.1174 | ±0.0057 |
| 16.1 | 3.89 | 0.1634 | ±0.0045 |
| 19.7 | 4.75 | 0.4290 | ±0.0042 |
| 21.1 | 5.10 | 0.3425 | ±0.0046 |
| 22.5 | 5.45 | 0.3124 | ±0.0035 |
| 24.0 | 5.79 | 0.2641 | ±0.0052 |
| 29.0 | 7.00 | 0.2237 | ±0.0017 |

### Limits

As a test, six supercells were drawn from the harmonic phonons' own distribution of displacements, with zero-point motion. This is the rms force that the harmonic constants miss in them, as a share of the whole, at the first of 100, 300 and 600 K where it passes 40%. A large share need not shift an element's mean frequency much.

| T (K) | All atoms of S21 | P | Cl | Np |
| --- | --- | --- | --- | --- |
| 600 | 38% | 36% | 40% | 39% |

The bars cover the sampling alone. Incoherent scattering, absorption, scattering by several phonons and the modes' widths are left out, as is which Q and E an instrument can reach. For these phonons DFT's structure of S21 was relaxed afresh in PET-OMat, which changed it by 14.7% in volume and up to 1.14 Å in an atom's place. The phonons are those of the result, which can differ from the search's structure too. With the force constants interpolated between the supercell's own wave vectors, S21 has imaginary modes down to 0.17i THz, which are left out of any sum that meets them. At q = (0, 1/2, 0) in the conventional cell's reciprocal axes, interpolation gives 0.17i THz, and a supercell that holds that wave vector gives 0.06i THz. That is too slight to show an instability. For Cl in S21 40% of the rms force isn't harmonic at 600 K, so that element's motion is rough from there. No separate long-range electric term is added to the phonons, so the splitting of longitudinal from transverse optical modes is missing at Γ and rough near it. The potential has no spins, and magnetic scattering is left out.

## Local structure and the atoms' vibrations of polymorph S21

The potential here is PET-OMat (pet-omat-s v1.0.0), an open one that learned PBE and covers these elements. It has no spin–orbit coupling, and no bar covers that. Np is given a mass of 237.05, and the heat and damage of radioactive decay are left out.

Total scattering and X-ray absorption fine structure see distances between atoms, blurred by vibration. Neighbours tend to move together, so the blur is less than their separate motions would give. For two atoms joined by the unit vector d, the mean square relative displacement is σ² = d·U₁·d + d·U₂·d − 2⟨(d·u₁)(d·u₂)⟩, where U is an atom's own mean square displacement and the last term is summed over all the phonons with their phases.

### Polymorph S21

The phonons are PET-OMat's, from a supercell of 378 atoms and a mesh of 20×6×2 wave vectors. Distances are those of its static structure, with no thermal expansion.

#### Near contacts

Each row is a set of contacts that symmetry makes equal, in the first shell of its two elements. Two elements are listed if their shortest distance is within 1.25 times the larger of their nearest-neighbour distances. A shell ends at the widest gap in their distances that begins within 1.35 times the shortest. σ² is in Å². The last column is the share of the two atoms' separate motion at 300 K that their moving together removes.

| Pair | Length (Å) | In the primitive cell | σ² at 20 K | σ² at 100 K | σ² at 200 K | σ² at 300 K | σ² at 450 K | σ² at 600 K | Correlation |
| --- | --- | --- | --- | --- | --- | --- | --- | --- | --- |
| P–P | 2.185 | 1 | 0.0025 | 0.0025 | 0.0028 | 0.0033 | 0.0043 | 0.0054 | 91% |
| P–P | 2.208 | 1 | 0.0027 | 0.0028 | 0.0032 | 0.0039 | 0.0052 | 0.0066 | 91% |
| P–P | 2.212 | 1 | 0.0028 | 0.0028 | 0.0033 | 0.0040 | 0.0053 | 0.0067 | 89% |
| P–P | 2.227 | 1 | 0.0029 | 0.0030 | 0.0035 | 0.0043 | 0.0058 | 0.0073 | 86% |
| P–P | 2.228 | 1 | 0.0030 | 0.0030 | 0.0035 | 0.0044 | 0.0059 | 0.0076 | 85% |
| P–P | 2.264 | 1 | 0.0032 | 0.0034 | 0.0040 | 0.0051 | 0.0070 | 0.0090 | 87% |
| Np–P | 2.803 | 1 | 0.0027 | 0.0040 | 0.0065 | 0.0092 | 0.0133 | 0.0176 | 76% |
| Np–P | 2.809 | 1 | 0.0027 | 0.0041 | 0.0066 | 0.0093 | 0.0136 | 0.0179 | 78% |
| Np–P | 2.825 | 1 | 0.0028 | 0.0033 | 0.0049 | 0.0068 | 0.0097 | 0.0128 | 82% |
| Np–P | 2.825 | 2 | 0.0029 | 0.0037 | 0.0057 | 0.0080 | 0.0116 | 0.0153 | 76% |
| Np–P | 2.826 | 1 | 0.0028 | 0.0033 | 0.0049 | 0.0068 | 0.0097 | 0.0128 | 83% |
| Np–P | 2.839 | 1 | 0.0028 | 0.0034 | 0.0051 | 0.0071 | 0.0102 | 0.0135 | 77% |
| Np–P | 2.842 | 1 | 0.0028 | 0.0034 | 0.0051 | 0.0071 | 0.0103 | 0.0135 | 76% |
| Np–P | 2.843 | 1 | 0.0028 | 0.0034 | 0.0051 | 0.0071 | 0.0103 | 0.0136 | 78% |
| Np–P | 2.845 | 1 | 0.0028 | 0.0034 | 0.0052 | 0.0072 | 0.0104 | 0.0136 | 78% |
| Np–P | 2.857 | 1 | 0.0031 | 0.0038 | 0.0057 | 0.0080 | 0.0116 | 0.0153 | 77% |
| Np–P | 2.858 | 1 | 0.0031 | 0.0038 | 0.0058 | 0.0081 | 0.0117 | 0.0154 | 76% |
| Np–P | 2.860 | 1 | 0.0028 | 0.0035 | 0.0053 | 0.0074 | 0.0108 | 0.0142 | 71% |
| Np–P | 2.861 | 2 | 0.0031 | 0.0038 | 0.0058 | 0.0081 | 0.0117 | 0.0155 | 77% |
| Np–P | 2.861 | 2 | 0.0030 | 0.0037 | 0.0055 | 0.0077 | 0.0111 | 0.0147 | 78% |
| Np–P | 2.862 | 1 | 0.0030 | 0.0036 | 0.0054 | 0.0076 | 0.0110 | 0.0145 | 75% |
| Np–P | 2.862 | 1 | 0.0029 | 0.0036 | 0.0054 | 0.0076 | 0.0110 | 0.0144 | 74% |
| Np–P | 2.863 | 1 | 0.0030 | 0.0036 | 0.0054 | 0.0076 | 0.0110 | 0.0144 | 76% |
| Np–P | 2.863 | 1 | 0.0028 | 0.0036 | 0.0054 | 0.0075 | 0.0109 | 0.0143 | 72% |
| Np–P | 2.864 | 1 | 0.0029 | 0.0036 | 0.0054 | 0.0076 | 0.0110 | 0.0145 | 72% |
| Np–P | 2.868 | 2 | 0.0030 | 0.0036 | 0.0055 | 0.0076 | 0.0110 | 0.0145 | 74% |
| Np–P | 2.874 | 1 | 0.0028 | 0.0035 | 0.0054 | 0.0075 | 0.0109 | 0.0143 | 76% |
| Np–P | 2.875 | 1 | 0.0028 | 0.0036 | 0.0054 | 0.0075 | 0.0109 | 0.0143 | 76% |
| Np–P | 2.876 | 1 | 0.0030 | 0.0038 | 0.0058 | 0.0082 | 0.0119 | 0.0157 | 79% |
| Np–P | 2.878 | 1 | 0.0031 | 0.0038 | 0.0059 | 0.0082 | 0.0119 | 0.0157 | 79% |
| Np–P | 2.905 | 1 | 0.0031 | 0.0040 | 0.0063 | 0.0088 | 0.0128 | 0.0169 | 76% |
| Np–P | 2.908 | 1 | 0.0031 | 0.0041 | 0.0063 | 0.0089 | 0.0129 | 0.0170 | 75% |
| Np–P | 2.908 | 1 | 0.0030 | 0.0041 | 0.0064 | 0.0090 | 0.0131 | 0.0173 | 73% |
| Np–P | 2.909 | 1 | 0.0034 | 0.0045 | 0.0071 | 0.0100 | 0.0146 | 0.0193 | 72% |
| Np–P | 2.911 | 1 | 0.0030 | 0.0041 | 0.0064 | 0.0090 | 0.0132 | 0.0174 | 71% |
| Np–P | 2.911 | 1 | 0.0034 | 0.0045 | 0.0071 | 0.0101 | 0.0148 | 0.0195 | 71% |
| Np–P | 2.911 | 1 | 0.0034 | 0.0045 | 0.0071 | 0.0101 | 0.0148 | 0.0195 | 72% |
| Np–P | 2.914 | 1 | 0.0034 | 0.0045 | 0.0072 | 0.0102 | 0.0149 | 0.0197 | 72% |
| Np–P | 2.985 | 1 | 0.0034 | 0.0046 | 0.0074 | 0.0105 | 0.0153 | 0.0203 | 71% |
| Np–P | 2.988 | 1 | 0.0034 | 0.0046 | 0.0074 | 0.0105 | 0.0154 | 0.0203 | 72% |
| Np–P | 3.011 | 1 | 0.0034 | 0.0048 | 0.0077 | 0.0110 | 0.0160 | 0.0212 | 76% |
| Np–P | 3.014 | 1 | 0.0034 | 0.0048 | 0.0077 | 0.0110 | 0.0160 | 0.0212 | 73% |
| Np–P | 3.050 | 1 | 0.0034 | 0.0058 | 0.0098 | 0.0142 | 0.0209 | 0.0276 | 56% |
| Np–P | 3.053 | 1 | 0.0034 | 0.0057 | 0.0097 | 0.0140 | 0.0206 | 0.0273 | 57% |
| Np–P | 3.123 | 2 | 0.0034 | 0.0050 | 0.0081 | 0.0116 | 0.0169 | 0.0224 | 70% |
| Np–P | 3.139 | 1 | 0.0035 | 0.0051 | 0.0083 | 0.0119 | 0.0174 | 0.0230 | 64% |
| Np–P | 3.142 | 1 | 0.0035 | 0.0052 | 0.0085 | 0.0122 | 0.0178 | 0.0236 | 63% |
| Np–P | 3.145 | 1 | 0.0035 | 0.0050 | 0.0082 | 0.0118 | 0.0172 | 0.0228 | 66% |
| Np–P | 3.149 | 1 | 0.0035 | 0.0051 | 0.0084 | 0.0121 | 0.0177 | 0.0235 | 66% |
| Np–Cl | 2.622 | 1 | 0.0022 | 0.0025 | 0.0034 | 0.0046 | 0.0066 | 0.0087 | 94% |
| Np–Cl | 2.654 | 1 | 0.0024 | 0.0027 | 0.0038 | 0.0051 | 0.0073 | 0.0096 | 94% |
| Np–Cl | 2.689 | 1 | 0.0026 | 0.0030 | 0.0044 | 0.0061 | 0.0088 | 0.0115 | 89% |
| Np–Cl | 2.696 | 1 | 0.0026 | 0.0029 | 0.0041 | 0.0056 | 0.0081 | 0.0106 | 86% |
| Np–Cl | 2.697 | 1 | 0.0026 | 0.0029 | 0.0041 | 0.0057 | 0.0081 | 0.0107 | 84% |
| Np–Cl | 2.700 | 1 | 0.0027 | 0.0030 | 0.0044 | 0.0061 | 0.0088 | 0.0115 | 84% |
| Np–Cl | 2.701 | 1 | 0.0027 | 0.0030 | 0.0044 | 0.0061 | 0.0088 | 0.0115 | 85% |
| Np–Cl | 2.708 | 1 | 0.0027 | 0.0031 | 0.0044 | 0.0061 | 0.0088 | 0.0116 | 82% |
| Np–Cl | 2.708 | 1 | 0.0027 | 0.0030 | 0.0044 | 0.0061 | 0.0088 | 0.0115 | 82% |
| Np–Cl | 2.708 | 1 | 0.0027 | 0.0030 | 0.0044 | 0.0061 | 0.0087 | 0.0115 | 83% |
| Np–Cl | 2.709 | 1 | 0.0027 | 0.0031 | 0.0044 | 0.0061 | 0.0089 | 0.0116 | 84% |
| Np–Cl | 2.709 | 1 | 0.0027 | 0.0030 | 0.0044 | 0.0061 | 0.0087 | 0.0115 | 83% |
| Np–Cl | 2.710 | 1 | 0.0027 | 0.0030 | 0.0044 | 0.0061 | 0.0088 | 0.0116 | 82% |
| Np–Cl | 2.712 | 1 | 0.0027 | 0.0030 | 0.0044 | 0.0061 | 0.0088 | 0.0116 | 81% |
| Np–Cl | 2.713 | 1 | 0.0027 | 0.0030 | 0.0044 | 0.0061 | 0.0088 | 0.0116 | 81% |
| Np–Cl | 2.734 | 1 | 0.0028 | 0.0034 | 0.0051 | 0.0071 | 0.0103 | 0.0136 | 87% |
| Np–Cl | 2.742 | 1 | 0.0029 | 0.0035 | 0.0053 | 0.0074 | 0.0107 | 0.0141 | 88% |
| Np–Cl | 2.754 | 1 | 0.0030 | 0.0036 | 0.0055 | 0.0077 | 0.0112 | 0.0147 | 81% |
| Np–Cl | 2.757 | 1 | 0.0030 | 0.0036 | 0.0055 | 0.0077 | 0.0112 | 0.0147 | 86% |
| Np–Cl | 2.758 | 1 | 0.0031 | 0.0037 | 0.0058 | 0.0081 | 0.0119 | 0.0156 | 81% |
| Np–Cl | 2.760 | 1 | 0.0031 | 0.0038 | 0.0058 | 0.0082 | 0.0119 | 0.0158 | 79% |
| Np–Cl | 2.765 | 1 | 0.0030 | 0.0036 | 0.0056 | 0.0078 | 0.0114 | 0.0150 | 81% |
| Np–Cl | 2.767 | 1 | 0.0030 | 0.0037 | 0.0056 | 0.0079 | 0.0115 | 0.0151 | 80% |
| Np–Cl | 2.772 | 1 | 0.0030 | 0.0037 | 0.0056 | 0.0079 | 0.0115 | 0.0152 | 80% |
| Np–Cl | 2.773 | 1 | 0.0030 | 0.0037 | 0.0057 | 0.0080 | 0.0117 | 0.0154 | 82% |
| Np–Cl | 2.774 | 1 | 0.0031 | 0.0038 | 0.0060 | 0.0084 | 0.0123 | 0.0162 | 79% |
| Np–Cl | 2.785 | 1 | 0.0031 | 0.0036 | 0.0056 | 0.0078 | 0.0114 | 0.0150 | 74% |
| Np–Cl | 2.787 | 1 | 0.0031 | 0.0037 | 0.0056 | 0.0079 | 0.0115 | 0.0151 | 73% |
| Np–Cl | 2.800 | 1 | 0.0033 | 0.0041 | 0.0064 | 0.0091 | 0.0132 | 0.0175 | 82% |
| Np–Cl | 2.820 | 1 | 0.0032 | 0.0041 | 0.0065 | 0.0092 | 0.0135 | 0.0178 | 80% |
| Np–Cl | 2.822 | 1 | 0.0032 | 0.0041 | 0.0065 | 0.0093 | 0.0136 | 0.0179 | 80% |
| Np–Cl | 2.824 | 1 | 0.0032 | 0.0042 | 0.0066 | 0.0093 | 0.0137 | 0.0180 | 81% |
| Np–Cl | 2.825 | 1 | 0.0032 | 0.0041 | 0.0066 | 0.0093 | 0.0136 | 0.0180 | 82% |
| Np–Cl | 2.840 | 1 | 0.0032 | 0.0040 | 0.0063 | 0.0089 | 0.0130 | 0.0172 | 74% |
| Np–Cl | 2.841 | 1 | 0.0032 | 0.0040 | 0.0063 | 0.0090 | 0.0131 | 0.0173 | 74% |
| Np–Cl | 2.843 | 1 | 0.0032 | 0.0041 | 0.0064 | 0.0090 | 0.0132 | 0.0174 | 75% |
| Np–Cl | 2.844 | 1 | 0.0033 | 0.0041 | 0.0064 | 0.0091 | 0.0132 | 0.0175 | 75% |
| Np–Cl | 2.846 | 1 | 0.0036 | 0.0048 | 0.0078 | 0.0112 | 0.0164 | 0.0217 | 77% |
| Np–Cl | 2.849 | 2 | 0.0033 | 0.0044 | 0.0070 | 0.0100 | 0.0146 | 0.0193 | 83% |
| Np–Cl | 2.857 | 1 | 0.0034 | 0.0044 | 0.0071 | 0.0101 | 0.0148 | 0.0196 | 80% |
| Np–Cl | 2.860 | 1 | 0.0034 | 0.0045 | 0.0072 | 0.0102 | 0.0149 | 0.0198 | 80% |
| Np–Cl | 2.888 | 1 | 0.0035 | 0.0047 | 0.0076 | 0.0109 | 0.0160 | 0.0212 | 71% |
| Np–Cl | 2.891 | 1 | 0.0035 | 0.0048 | 0.0079 | 0.0113 | 0.0165 | 0.0219 | 70% |
| Np–Cl | 2.925 | 1 | 0.0037 | 0.0054 | 0.0091 | 0.0131 | 0.0193 | 0.0255 | 73% |
| Np–Cl | 2.929 | 1 | 0.0038 | 0.0056 | 0.0095 | 0.0137 | 0.0203 | 0.0268 | 75% |
| Np–Cl | 3.121 | 1 | 0.0048 | 0.0098 | 0.0179 | 0.0262 | 0.0390 | 0.0519 | 36% |
| Np–Cl | 3.170 | 1 | 0.0058 | 0.0117 | 0.0216 | 0.0319 | 0.0475 | 0.0632 | 40% |
| Np–Cl | 3.175 | 1 | 0.0059 | 0.0122 | 0.0225 | 0.0332 | 0.0495 | 0.0658 | 35% |

Where a shell is narrow, a measurement sees its thermal σ² and the static variance of its lengths added together. By kind, and split at any gap of over 0.2 Å, these are:

| Pair | Contacts in the primitive cell | Mean length (Å) | Static variance (Å²) | Thermal σ² at 20 K (Å²) | At 300 K | Range of lengths (Å) | Range of σ² at 300 K |
| --- | --- | --- | --- | --- | --- | --- | --- |
| P–P | 6 | 2.221 | 0.0006 | 0.0029 | 0.0042 | 2.185 to 2.264 | 0.0033 to 0.0051 |
| Np–P | 48 | 2.918 | 0.0101 | 0.0031 | 0.0091 | 2.803 to 3.149 | 0.0068 to 0.0142 |
| Np–Cl | 49 | 2.800 | 0.0131 | 0.0032 | 0.0095 | 2.622 to 3.175 | 0.0046 to 0.0332 |

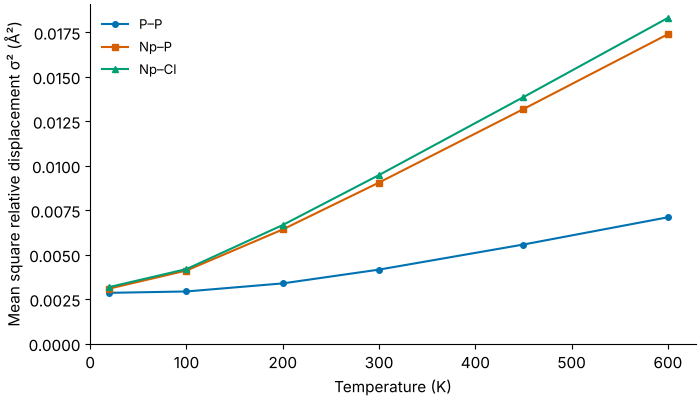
The mean σ² of each kind of near contact in S21. A stiff bond has a small value that rises slowly.

#### Pair distribution

Every pair within 13.5 Å adds a Gaussian of variance σ² at its distance. With ρᵢⱼ(r) the pairs of two elements per Å and per atom, each counted from both of its atoms, ρ the atoms per Å³ and w an element's weight, G(r) = Σ wᵢ·wⱼ·ρᵢⱼ(r)/(⟨w⟩²·r) − 4πr·ρ. Here ρ = 1/29.258. For X-rays w is taken as the atomic number, and for neutrons it is the natural element's scattering length in pymatgen's table. At 300 K, in 1/Å²:

| r (Å) | X-rays | neutrons |
| --- | --- | --- |
| 1.20 | −0.52 | −0.52 |
| 1.30 | −0.56 | −0.56 |
| 1.40 | −0.60 | −0.60 |
| 1.50 | −0.64 | −0.64 |
| 1.60 | −0.69 | −0.69 |
| 1.70 | −0.73 | −0.73 |
| 1.80 | −0.77 | −0.77 |
| 1.90 | −0.82 | −0.82 |
| 2.00 | −0.86 | −0.86 |
| 2.10 | −0.88 | −0.85 |
| 2.20 | −0.83 | −0.70 |
| 2.30 | −0.93 | −0.87 |
| 2.40 | −1.02 | −1.02 |
| 2.50 | −0.97 | −0.96 |
| 2.60 | −0.05 | 0.12 |
| 2.70 | 2.13 | 2.47 |
| 2.80 | 3.55 | 3.47 |
| 2.90 | 2.67 | 2.27 |
| 3.00 | 0.54 | 0.30 |
| 3.10 | −0.46 | −0.51 |
| 3.20 | −0.83 | −0.62 |
| 3.30 | −1.07 | −0.48 |
| 3.40 | −1.15 | −0.20 |
| 3.50 | −1.10 | 0.12 |
| 3.60 | −0.69 | 0.43 |
| 3.70 | 1.17 | 0.96 |
| 3.80 | 4.36 | 1.72 |
| 3.90 | 4.30 | 1.47 |
| 4.00 | 0.84 | 0.14 |
| 4.10 | −1.16 | −0.86 |
| 4.20 | −1.56 | −1.25 |
| 4.30 | −1.37 | −1.26 |
| 4.40 | −0.72 | −1.02 |
| 4.50 | 0.19 | −0.64 |
| 4.60 | 0.88 | −0.17 |
| 4.70 | 1.02 | 0.30 |
| 4.80 | 0.55 | 0.42 |
| 4.90 | −0.08 | 0.22 |
| 5.00 | −0.54 | −0.09 |
| 5.10 | −0.83 | −0.36 |
| 5.20 | −0.71 | −0.42 |
| 5.30 | 0.55 | −0.10 |
| 5.40 | 2.50 | 0.51 |
| 5.50 | 2.28 | 0.53 |
| 5.60 | 0.21 | −0.14 |
| 5.70 | −1.11 | −0.71 |
| 5.80 | −1.38 | −0.83 |
| 5.90 | −1.03 | −0.41 |
| 6.00 | −0.21 | 0.45 |
| 6.10 | 0.63 | 1.22 |
| 6.20 | 0.74 | 1.26 |
| 6.30 | 0.08 | 0.74 |
| 6.40 | −0.56 | 0.39 |
| 6.50 | −0.88 | 0.36 |
| 6.60 | −1.08 | 0.26 |
| 6.70 | −1.24 | −0.04 |
| 6.80 | −1.32 | −0.41 |
| 6.90 | −1.14 | −0.61 |
| 7.00 | −0.58 | −0.52 |
| 7.10 | 0.11 | −0.21 |
| 7.20 | 0.43 | 0.02 |
| 7.30 | 0.26 | −0.01 |
| 7.40 | 0.03 | −0.15 |
| 7.50 | 0.19 | −0.12 |
| 7.60 | 0.71 | 0.07 |
| 7.70 | 1.09 | 0.18 |
| 7.80 | 0.68 | 0.02 |
| 7.90 | −0.11 | −0.25 |
| 8.00 | −0.35 | −0.27 |

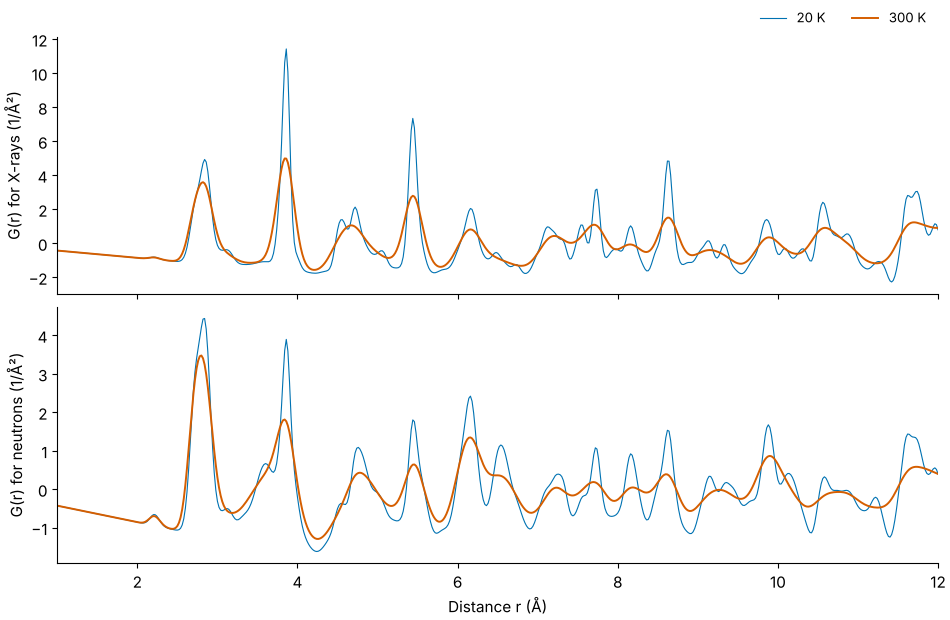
The reduced pair distribution function of S21 at 20 and 300 K, weighted for X-rays and for neutrons. The peaks' widths come from harmonic vibration alone, with no instrument's blur.

#### Kinetic energies and isotopes

An atom's kinetic energy K is half of its share of every mode's energy, and its mean force constant is its mass times its mean square angular frequency. K exceeds the classical 3kT/2 by an amount that, when hot, goes as the force constant over the mass, so among one element's sites the stiffest draws the heavy isotopes most. Modes too soft to count elsewhere are given their classical energy here. For a nominal isotope one unit heavier than the element's mean mass m, whether or not it has one, ln β = (K/kT − 3/2)/(m + 1), to first order in the mass. For the first site below at 300 K that is (43.935/25.852 − 1.5)/(30.97 + 1) = 6.24×10⁻³. Between two phases at equilibrium the difference of their 1000 ln β is the vibrational part of the fractionation, per thousand. In the heaviest elements the nucleus's size matters more.

| Element | Atoms | Nearest neighbour (Å) | K at 20 K (meV) | K at 300 K | K at 600 K | Force constant (N/m) | 1000 ln β at 300 K | At 600 K |
| --- | --- | --- | --- | --- | --- | --- | --- | --- |
| P | 1 | 2.185 | 23.469 | 43.935 | 80.214 | 132 | 6.24 | 1.61 |
| P | 1 | 2.264 | 21.512 | 42.971 | 79.697 | 106 | 5.07 | 1.29 |
| P | 1 | 2.185 | 24.270 | 44.353 | 80.438 | 143 | 6.74 | 1.74 |
| P | 1 | 2.208 | 23.483 | 43.881 | 80.181 | 130 | 6.17 | 1.59 |
| P | 1 | 2.208 | 23.993 | 44.159 | 80.329 | 138 | 6.51 | 1.68 |
| P | 1 | 2.228 | 21.212 | 42.972 | 79.703 | 106 | 5.07 | 1.30 |
| P | 1 | 2.227 | 21.172 | 42.975 | 79.706 | 106 | 5.08 | 1.30 |
| P | 1 | 2.212 | 23.637 | 43.919 | 80.200 | 131 | 6.22 | 1.60 |
| P | 1 | 2.212 | 23.917 | 44.110 | 80.302 | 136 | 6.45 | 1.66 |
| Cl | 1 | 2.708 | 14.519 | 40.869 | 78.614 | 60 | 2.22 | 0.56 |
| Cl | 1 | 2.857 | 15.132 | 40.827 | 78.590 | 58 | 2.17 | 0.55 |
| Cl | 1 | 2.700 | 14.821 | 40.923 | 78.641 | 61 | 2.28 | 0.58 |
| Cl | 1 | 2.758 | 13.858 | 40.640 | 78.497 | 53 | 1.98 | 0.50 |
| Cl | 1 | 2.689 | 15.205 | 41.012 | 78.686 | 64 | 2.37 | 0.60 |
| Cl | 1 | 2.622 | 14.752 | 41.005 | 78.686 | 64 | 2.36 | 0.60 |
| Cl | 1 | 2.765 | 13.759 | 40.713 | 78.535 | 55 | 2.05 | 0.52 |
| Cl | 1 | 2.849 | 15.088 | 40.823 | 78.588 | 58 | 2.17 | 0.55 |
| Cl | 1 | 2.654 | 14.431 | 40.873 | 78.617 | 60 | 2.22 | 0.56 |
| Cl | 1 | 2.843 | 15.343 | 40.857 | 78.605 | 59 | 2.21 | 0.56 |
| Cl | 1 | 2.712 | 14.382 | 40.834 | 78.596 | 59 | 2.18 | 0.55 |
| Cl | 1 | 2.772 | 13.844 | 40.742 | 78.550 | 56 | 2.08 | 0.53 |
| Cl | 1 | 2.742 | 14.797 | 40.850 | 78.603 | 59 | 2.20 | 0.56 |
| Cl | 1 | 2.824 | 14.469 | 40.707 | 78.529 | 55 | 2.05 | 0.52 |
| Cl | 1 | 2.696 | 14.118 | 40.874 | 78.617 | 60 | 2.22 | 0.56 |
| Cl | 1 | 2.708 | 14.662 | 40.885 | 78.622 | 60 | 2.24 | 0.57 |
| Cl | 1 | 2.785 | 13.483 | 40.505 | 78.427 | 49 | 1.83 | 0.46 |
| Cl | 1 | 2.840 | 15.451 | 40.888 | 78.621 | 60 | 2.24 | 0.56 |
| Cl | 1 | 2.734 | 14.362 | 40.758 | 78.556 | 56 | 2.10 | 0.53 |
| Cl | 1 | 2.820 | 14.564 | 40.738 | 78.545 | 56 | 2.08 | 0.53 |
| Cl | 1 | 2.708 | 14.727 | 40.900 | 78.629 | 61 | 2.25 | 0.57 |
| Np | 1 | 2.758 | 7.682 | 39.398 | 77.868 | 118 | not calculated | not calculated |
| Np | 1 | 2.700 | 8.123 | 39.526 | 77.933 | 142 | not calculated | not calculated |
| Np | 1 | 2.622 | 7.980 | 39.608 | 77.976 | 159 | not calculated | not calculated |
| Np | 1 | 2.689 | 7.913 | 39.521 | 77.931 | 141 | not calculated | not calculated |
| Np | 1 | 2.712 | 8.247 | 39.542 | 77.941 | 145 | not calculated | not calculated |
| Np | 1 | 2.843 | 7.449 | 39.362 | 77.850 | 111 | not calculated | not calculated |
| Np | 1 | 2.708 | 8.184 | 39.528 | 77.934 | 143 | not calculated | not calculated |
| Np | 1 | 2.772 | 7.098 | 39.372 | 77.855 | 113 | not calculated | not calculated |
| Np | 1 | 2.840 | 7.439 | 39.361 | 77.850 | 111 | not calculated | not calculated |
| Np | 1 | 2.734 | 8.123 | 39.493 | 77.916 | 136 | not calculated | not calculated |
| Np | 1 | 2.765 | 7.106 | 39.372 | 77.856 | 113 | not calculated | not calculated |
| Np | 1 | 2.708 | 8.085 | 39.513 | 77.926 | 140 | not calculated | not calculated |

### Limits

As a test, six supercells were drawn from the harmonic phonons' own distribution of displacements, with zero-point motion. This is the rms force that the harmonic constants miss in them, as a share of the whole, at the first of 100, 300 and 600 K where it passes 40%. A large share need not shift an element's mean frequency much.

| T (K) | All atoms of S21 | P | Cl | Np |
| --- | --- | --- | --- | --- |
| 600 | 38% | 36% | 40% | 39% |

The motion is harmonic, so the peaks are symmetric. These values have no error bar of their own. For these phonons DFT's structure of S21 was relaxed afresh in PET-OMat, which changed it by 14.7% in volume and up to 1.14 Å in an atom's place. The phonons are those of the result, which can differ from the search's structure too. With the force constants interpolated between the supercell's own wave vectors, S21 has imaginary modes down to 0.17i THz, which are left out of any sum that meets them. At q = (0, 1/2, 0) in the conventional cell's reciprocal axes, interpolation gives 0.17i THz, and a supercell that holds that wave vector gives 0.06i THz. That is too slight to show an instability. The potential has no spins, so magnetic order, its heat capacity and its coupling to the lattice are left out. For Cl in S21 40% of the rms force isn't harmonic at 600 K, so that element's motion is rough from there. No separate long-range electric term is added to the phonons, so the splitting of longitudinal from transverse optical modes is missing at Γ and rough near it.

## The melt of Np4P3Cl7

Classical molecular dynamics of the melt in the open learned potential PET-OMat (pet-omat-s v1.0.0), which learned PBE and PBE+U, with diffusion from mean squared displacements and viscosity from the Green–Kubo relation. A melt has no memory of a polymorph, so this holds for the composition. The box holds 126 atoms for 41 ps, so the melt cannot part into two liquids or lose a gas as a real one might, and diffusion in so small a box is somewhat too slow. The nuclei are classical, and the potential has no explicit electrons. PET-OMat has no spin–orbit coupling, and no bar covers that. The atomic mass is taken as 237 for Np, and the heat and damage of radioactive decay are left out.

A box of 126 atoms was melted at 1553 K and drawn out into a cube. Copies were run at 1.05, 1.2 and 1.35 times 1140 K, a working value that was set from the runs on polymorph S21 and is not a melting point. Each settled for 6 ps and was measured for 10 ps at zero pressure, and then ran for 25 ps at its mean volume with a weak thermostat. The time step was 3 fs.

A run is left out if it swelled to over 2.5 times the volume of the crystal at rest, as when something boils off, or if its volume drifted steadily by over 6% from the first three tenths of the measured stretch to the last three. So is any run hotter than one that swelled.

| T (K) | Volume over the crystal's | Drift (%) | Kept |
| --- | --- | --- | --- |
| 1200 | 1.25 ± 0.01 | -0.7 | yes |
| 1370 | 1.44 ± 0.03 | 2.8 | yes |
| 1540 | 1.50 ± 0.05 | 4.1 | yes |

At 1540 K the volume still changed by over 3%, so the values there are rough.

### Density and heat capacity

The enthalpy is measured from the crystal at rest, whose volume is 29.32 Å³ per atom. Errors are from five blocks, and are doubled, since a melt's blocks are correlated. The density is 1.66054 × 92.090/V, where 92.090 is the mean atomic mass.

| T set (K) | T found (K) | Enthalpy (meV/atom) | V (Å³/atom) | Density (g/cm³) |
| --- | --- | --- | --- | --- |
| 1200 | 1204 | 444.8 ± 7.1 | 36.73 ± 0.26 | 4.163 ± 0.029 |
| 1370 | 1361 | 513.5 ± 22.2 | 42.26 ± 0.83 | 3.618 ± 0.071 |
| 1540 | 1531 | 587.9 ± 21.0 | 44.03 ± 1.36 | 3.473 ± 0.107 |

A melt that is still settling, or boiling, shows a drift. These are successive tenths of each measured stretch, as the enthalpy and V.

| Tenth | 1200 K | 1370 K | 1540 K |
| --- | --- | --- | --- |
| 1 | 430.4, 36.07 | 483.5, 40.49 | 597.6, 44.23 |
| 2 | 443.0, 37.09 | 508.8, 41.28 | 614.6, 44.06 |
| 3 | 431.1, 36.98 | 539.4, 41.73 | 562.0, 42.11 |
| 4 | 438.8, 37.47 | 529.1, 43.79 | 548.4, 42.43 |
| 5 | 454.0, 37.07 | 534.9, 42.37 | 610.2, 42.58 |
| 6 | 444.1, 36.37 | 552.5, 42.34 | 619.7, 44.67 |
| 7 | 456.3, 36.89 | 521.9, 43.54 | 602.7, 43.63 |
| 8 | 453.1, 36.52 | 498.2, 43.22 | 573.3, 43.53 |
| 9 | 451.7, 35.90 | 487.8, 41.53 | 577.0, 45.48 |
| 10 | 449.7, 36.95 | 483.7, 42.16 | 577.0, 46.76 |

A straight line's slope is Σ (T − T̄) y / Σ (T − T̄)², with the temperatures found, and its error is from the points' errors or their scatter, whichever is larger. With y = ln V the expansion is 29.40/53493 = 550 ± 188 × 10⁻⁶/K, and with y the enthalpy the heat capacity is 23406/53493 = 0.4376 meV/K per atom, or 5.08 ± 0.80 k.

### Structure

g(r) is the density of one element's atoms at a distance r from another's, over their mean density. It was gathered in steps of 0.05 Å, and is printed in steps of 0.1 Å from the first that isn't empty.

At 1200 K:

| r (Å) | P–P | P–Cl | P–Np | Cl–Cl | Cl–Np | Np–Np |
| --- | --- | --- | --- | --- | --- | --- |
| 1.95 | 0.41 | 0 | 0 | 0 | 0 | 0 |
| 2.05 | 3.34 | 0 | 0 | 0 | 0 | 0 |
| 2.15 | 8.88 | 0 | 0 | 0 | 0 | 0 |
| 2.25 | 7.29 | 0 | 0 | 0 | 0.01 | 0 |
| 2.35 | 5.09 | 0 | 0.03 | 0 | 0.16 | 0 |
| 2.45 | 1.95 | 0 | 0.38 | 0 | 1.20 | 0 |
| 2.55 | 1.51 | 0.01 | 2.69 | 0 | 3.09 | 0 |
| 2.65 | 1.06 | 0.02 | 6.38 | 0.01 | 4.79 | 0 |
| 2.75 | 0.88 | 0.02 | 8.80 | 0.03 | 5.29 | 0 |
| 2.85 | 1.03 | 0.08 | 8.75 | 0.12 | 4.31 | 0.04 |
| 2.95 | 1.27 | 0.14 | 7.79 | 0.33 | 2.83 | 0.03 |
| 3.05 | 1.30 | 0.27 | 5.23 | 0.72 | 1.94 | 0.03 |
| 3.15 | 1.93 | 0.54 | 3.55 | 1.20 | 1.33 | 0.07 |
| 3.25 | 2.41 | 0.78 | 2.29 | 1.42 | 0.82 | 0.16 |
| 3.35 | 2.81 | 1.08 | 1.51 | 1.86 | 0.55 | 0.40 |
| 3.45 | 3.02 | 1.28 | 1.08 | 1.92 | 0.45 | 0.64 |
| 3.55 | 2.94 | 1.38 | 0.74 | 1.91 | 0.36 | 0.96 |
| 3.65 | 3.18 | 1.58 | 0.55 | 1.92 | 0.31 | 1.21 |
| 3.75 | 3.18 | 1.47 | 0.46 | 1.89 | 0.29 | 1.71 |
| 3.85 | 3.12 | 1.48 | 0.39 | 1.76 | 0.30 | 2.00 |
| 3.95 | 2.58 | 1.34 | 0.40 | 1.62 | 0.26 | 2.43 |
| 4.05 | 2.31 | 1.21 | 0.51 | 1.51 | 0.29 | 2.52 |
| 4.15 | 2.08 | 1.04 | 0.53 | 1.31 | 0.27 | 2.47 |
| 4.25 | 1.87 | 1.03 | 0.65 | 1.26 | 0.31 | 2.53 |
| 4.35 | 1.70 | 0.94 | 0.68 | 1.11 | 0.34 | 2.06 |
| 4.45 | 1.76 | 0.89 | 0.83 | 1.01 | 0.43 | 1.92 |
| 4.55 | 1.77 | 0.81 | 0.92 | 1.01 | 0.49 | 1.61 |
| 4.65 | 1.60 | 0.79 | 0.99 | 0.98 | 0.51 | 1.25 |
| 4.75 | 1.59 | 0.82 | 1.16 | 0.85 | 0.62 | 1.20 |
| 4.85 | 2.03 | 0.86 | 1.07 | 0.87 | 0.65 | 1.02 |
| 4.95 | 1.71 | 0.92 | 1.08 | 0.93 | 0.76 | 1.03 |
| 5.05 | 2.00 | 1.02 | 1.05 | 0.89 | 0.80 | 1.06 |
| 5.15 | 2.13 | 1.07 | 0.98 | 0.86 | 0.87 | 1.07 |
| 5.25 | 2.29 | 1.10 | 0.92 | 0.89 | 0.99 | 1.09 |
| 5.35 | 2.02 | 1.25 | 1.08 | 0.92 | 1.05 | 1.26 |
| 5.45 | 2.09 | 1.19 | 1.11 | 0.91 | 1.14 | 1.30 |
| 5.55 | 1.97 | 1.14 | 1.20 | 0.96 | 1.23 | 1.19 |
| 5.65 | 1.63 | 1.02 | 1.22 | 0.84 | 1.27 | 1.15 |
| 5.75 | 1.48 | 0.95 | 1.32 | 0.83 | 1.33 | 0.94 |
| 5.85 | 1.37 | 0.89 | 1.41 | 0.80 | 1.31 | 0.85 |
| 5.95 | 1.04 | 0.83 | 1.41 | 0.79 | 1.36 | 0.75 |

At 1370 K:

| r (Å) | P–P | P–Cl | P–Np | Cl–Cl | Cl–Np | Np–Np |
| --- | --- | --- | --- | --- | --- | --- |
| 1.95 | 0.38 | 0 | 0 | 0 | 0 | 0 |
| 2.05 | 4.25 | 0 | 0 | 0 | 0 | 0 |
| 2.15 | 9.38 | 0 | 0 | 0 | 0 | 0 |
| 2.25 | 8.87 | 0 | 0.01 | 0 | 0.02 | 0 |
| 2.35 | 4.94 | 0 | 0.07 | 0 | 0.42 | 0 |
| 2.45 | 2.82 | 0 | 0.78 | 0 | 1.83 | 0 |
| 2.55 | 1.71 | 0.01 | 2.92 | 0.01 | 3.76 | 0 |
| 2.65 | 1.06 | 0.01 | 7.40 | 0 | 5.25 | 0 |
| 2.75 | 1.08 | 0.05 | 9.57 | 0.06 | 5.37 | 0 |
| 2.85 | 1.38 | 0.13 | 9.80 | 0.14 | 4.29 | 0.04 |
| 2.95 | 1.50 | 0.22 | 8.63 | 0.34 | 3.16 | 0.04 |
| 3.05 | 1.36 | 0.37 | 5.92 | 0.65 | 2.02 | 0.09 |
| 3.15 | 1.76 | 0.65 | 4.25 | 1.05 | 1.29 | 0.16 |
| 3.25 | 2.61 | 0.82 | 2.77 | 1.37 | 0.97 | 0.27 |
| 3.35 | 2.59 | 1.16 | 1.68 | 1.76 | 0.60 | 0.55 |
| 3.45 | 3.63 | 1.35 | 1.28 | 1.94 | 0.50 | 0.80 |
| 3.55 | 3.30 | 1.53 | 0.93 | 1.93 | 0.39 | 1.18 |
| 3.65 | 3.71 | 1.61 | 0.75 | 1.89 | 0.32 | 1.66 |
| 3.75 | 3.49 | 1.62 | 0.57 | 1.81 | 0.32 | 1.88 |
| 3.85 | 3.20 | 1.57 | 0.47 | 1.78 | 0.27 | 2.39 |
| 3.95 | 3.56 | 1.44 | 0.60 | 1.73 | 0.31 | 2.49 |
| 4.05 | 2.82 | 1.34 | 0.59 | 1.43 | 0.26 | 2.52 |
| 4.15 | 2.71 | 1.23 | 0.58 | 1.52 | 0.36 | 2.73 |
| 4.25 | 2.20 | 1.13 | 0.64 | 1.31 | 0.38 | 2.44 |
| 4.35 | 2.07 | 0.99 | 0.83 | 1.24 | 0.35 | 2.14 |
| 4.45 | 2.20 | 0.91 | 0.84 | 1.14 | 0.48 | 2.05 |
| 4.55 | 1.82 | 0.91 | 1.06 | 0.99 | 0.50 | 1.85 |
| 4.65 | 1.97 | 0.88 | 1.05 | 1.05 | 0.54 | 1.42 |
| 4.75 | 1.85 | 0.94 | 1.14 | 0.92 | 0.62 | 1.35 |
| 4.85 | 1.93 | 0.98 | 1.21 | 0.85 | 0.67 | 1.20 |
| 4.95 | 1.94 | 1.00 | 1.13 | 0.90 | 0.74 | 1.23 |
| 5.05 | 2.28 | 1.08 | 1.16 | 0.92 | 0.75 | 1.13 |
| 5.15 | 2.11 | 1.12 | 1.07 | 0.86 | 0.95 | 1.33 |
| 5.25 | 2.28 | 1.14 | 1.14 | 0.96 | 0.95 | 1.33 |
| 5.35 | 2.30 | 1.24 | 1.27 | 0.94 | 1.04 | 1.49 |
| 5.45 | 2.06 | 1.23 | 1.25 | 0.89 | 1.16 | 1.35 |
| 5.55 | 1.97 | 1.22 | 1.28 | 0.87 | 1.23 | 1.26 |
| 5.65 | 1.70 | 1.13 | 1.39 | 0.85 | 1.27 | 1.24 |
| 5.75 | 1.67 | 0.98 | 1.48 | 0.79 | 1.35 | 1.07 |
| 5.85 | 1.33 | 0.86 | 1.62 | 0.80 | 1.41 | 0.98 |
| 5.95 | 1.38 | 0.84 | 1.59 | 0.80 | 1.42 | 0.84 |

At 1540 K:

| r (Å) | P–P | P–Cl | P–Np | Cl–Cl | Cl–Np | Np–Np |
| --- | --- | --- | --- | --- | --- | --- |
| 1.95 | 0.68 | 0 | 0 | 0 | 0 | 0 |
| 2.05 | 3.90 | 0 | 0 | 0 | 0 | 0 |
| 2.15 | 9.14 | 0 | 0 | 0 | 0 | 0 |
| 2.25 | 8.53 | 0 | 0 | 0 | 0.05 | 0 |
| 2.35 | 6.04 | 0 | 0.11 | 0 | 0.53 | 0.02 |
| 2.45 | 3.30 | 0 | 1.24 | 0 | 2.28 | 0.02 |
| 2.55 | 2.54 | 0.01 | 3.67 | 0.01 | 4.10 | 0 |
| 2.65 | 1.48 | 0.05 | 7.21 | 0.02 | 5.27 | 0.01 |
| 2.75 | 1.27 | 0.09 | 9.41 | 0.06 | 4.76 | 0.07 |
| 2.85 | 1.00 | 0.10 | 9.01 | 0.17 | 3.79 | 0.08 |
| 2.95 | 1.68 | 0.20 | 7.55 | 0.46 | 2.88 | 0.17 |
| 3.05 | 1.77 | 0.37 | 5.55 | 0.74 | 2.09 | 0.10 |
| 3.15 | 2.12 | 0.62 | 3.71 | 1.05 | 1.41 | 0.32 |
| 3.25 | 2.49 | 0.83 | 2.66 | 1.23 | 1.07 | 0.37 |
| 3.35 | 3.09 | 1.08 | 2.21 | 1.54 | 0.70 | 0.77 |
| 3.45 | 3.15 | 1.32 | 1.36 | 1.67 | 0.53 | 0.78 |
| 3.55 | 3.34 | 1.39 | 1.01 | 1.67 | 0.40 | 1.21 |
| 3.65 | 3.48 | 1.43 | 1.05 | 1.83 | 0.34 | 1.31 |
| 3.75 | 3.20 | 1.62 | 0.82 | 1.76 | 0.35 | 1.91 |
| 3.85 | 3.00 | 1.38 | 0.80 | 1.65 | 0.34 | 2.20 |
| 3.95 | 2.62 | 1.42 | 0.71 | 1.53 | 0.32 | 2.22 |
| 4.05 | 2.53 | 1.33 | 0.68 | 1.49 | 0.32 | 2.45 |
| 4.15 | 2.39 | 1.19 | 0.73 | 1.35 | 0.35 | 2.27 |
| 4.25 | 2.25 | 1.14 | 0.90 | 1.34 | 0.36 | 2.44 |
| 4.35 | 2.08 | 1.08 | 0.86 | 1.24 | 0.39 | 2.00 |
| 4.45 | 2.13 | 1.02 | 0.94 | 1.09 | 0.41 | 1.76 |
| 4.55 | 1.94 | 0.98 | 0.93 | 1.06 | 0.51 | 1.61 |
| 4.65 | 1.86 | 0.96 | 1.10 | 1.03 | 0.55 | 1.54 |
| 4.75 | 2.12 | 1.02 | 1.07 | 1.02 | 0.60 | 1.42 |
| 4.85 | 1.93 | 1.03 | 1.21 | 0.91 | 0.63 | 1.23 |
| 4.95 | 1.72 | 1.12 | 1.11 | 0.92 | 0.73 | 1.38 |
| 5.05 | 2.01 | 1.09 | 1.17 | 0.98 | 0.77 | 1.28 |
| 5.15 | 2.06 | 1.16 | 1.14 | 0.89 | 0.82 | 1.34 |
| 5.25 | 1.77 | 1.25 | 1.10 | 0.93 | 0.95 | 1.24 |
| 5.35 | 1.90 | 1.24 | 1.18 | 0.92 | 0.98 | 1.32 |
| 5.45 | 1.85 | 1.13 | 1.18 | 0.91 | 1.08 | 1.29 |
| 5.55 | 1.78 | 1.16 | 1.31 | 0.91 | 1.17 | 1.38 |
| 5.65 | 1.55 | 1.15 | 1.24 | 0.82 | 1.21 | 1.19 |
| 5.75 | 1.45 | 0.95 | 1.38 | 0.84 | 1.27 | 1.00 |
| 5.85 | 1.07 | 0.92 | 1.44 | 0.80 | 1.28 | 0.93 |
| 5.95 | 1.17 | 0.89 | 1.38 | 0.78 | 1.30 | 0.91 |

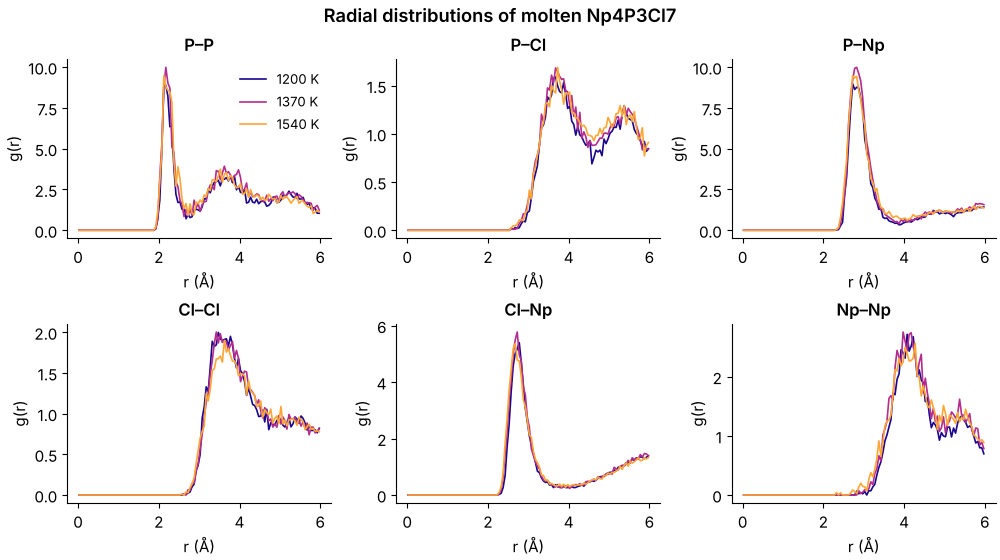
The radial distribution of each pair of elements in molten Np4P3Cl7, at 1200, 1370 and 1540 K.

The number of neighbours is the integral of 4πr²ρ g(r) out to the minimum after the first peak, on the finer steps. A peak under 0.8 doesn't count, and a pair is left out unless g(r), smoothed, then falls to under 1 and under 0.6 of the peak within the range gathered.

| T (K) | Pair | Peak (Å) | Height | Minimum (Å) | Of the second round the first | Of the first round the second |
| --- | --- | --- | --- | --- | --- | --- |
| 1200 | P–P | 2.12 | 8.9 | 2.80 | 1.15 | 1.15 |
| 1200 | P–Cl | 3.68 | 1.6 | 4.65 | 4.52 | 1.94 |
| 1370 | P–Cl | 3.68 | 1.7 | 4.60 | 4.16 | 1.78 |
| 1200 | P–Np | 2.73 | 9.0 | 3.90 | 4.27 | 3.20 |
| 1370 | P–Np | 2.83 | 10.0 | 3.90 | 4.25 | 3.19 |
| 1540 | P–Np | 2.73 | 9.5 | 4.10 | 4.26 | 3.19 |
| 1200 | Cl–Np | 2.78 | 5.4 | 4.15 | 2.36 | 4.13 |
| 1370 | Cl–Np | 2.73 | 5.8 | 3.85 | 2.10 | 3.68 |
| 1540 | Cl–Np | 2.68 | 5.4 | 3.95 | 2.06 | 3.61 |

The same integral, out to about a covalent bond's length, shows bonds between elements that were given negative nominal charges, which those charges don't allow for. The crystal's are counted for as many atoms.

| T (K) | Pair | Within (Å) | Bonds in the box |
| --- | --- | --- | --- |
| crystal at rest | P–P | 2.45 | 18.0 |
| 1200 | P–P | 2.45 | 12.7 |
| 1370 | P–P | 2.45 | 12.4 |
| 1540 | P–P | 2.45 | 12.0 |

### Diffusion

The mean squared displacement of P, in Å²:

| Time (ps) | 1200 K | 1370 K | 1540 K |
| --- | --- | --- | --- |
| 0.1 | 0.30 | 0.35 | 0.46 |
| 0.2 | 0.40 | 0.50 | 0.74 |
| 0.3 | 0.54 | 0.69 | 1.06 |
| 0.5 | 0.75 | 1.02 | 1.65 |
| 0.8 | 1.02 | 1.48 | 2.49 |
| 1.1 | 1.26 | 1.89 | 3.32 |
| 1.7 | 1.68 | 2.57 | 4.94 |
| 2.5 | 2.22 | 3.41 | 6.98 |
| 3.8 | 3.17 | 4.76 | 10.11 |
| 5.0 | 4.01 | 6.10 | 13.10 |
| 6.2 | 5.03 | 7.50 | 15.88 |
| 7.5 | 6.10 | 8.76 | 19.11 |
| 8.8 | 7.05 | 9.91 | 21.59 |
| 10.0 | 7.88 | 11.09 | 23.39 |

The mean squared displacement of Cl, in Å²:

| Time (ps) | 1200 K | 1370 K | 1540 K |
| --- | --- | --- | --- |
| 0.1 | 0.48 | 0.54 | 0.66 |
| 0.2 | 0.96 | 1.14 | 1.49 |
| 0.3 | 1.35 | 1.66 | 2.23 |
| 0.5 | 1.95 | 2.50 | 3.50 |
| 0.8 | 2.79 | 3.72 | 5.45 |
| 1.1 | 3.50 | 4.87 | 7.37 |
| 1.7 | 4.77 | 7.15 | 10.99 |
| 2.5 | 6.46 | 9.87 | 15.61 |
| 3.8 | 9.34 | 13.88 | 22.59 |
| 5.0 | 12.24 | 17.90 | 29.14 |
| 6.2 | 15.06 | 21.64 | 35.73 |
| 7.5 | 18.09 | 25.22 | 43.15 |
| 8.8 | 21.08 | 29.16 | 51.37 |
| 10.0 | 23.99 | 32.73 | 58.16 |

The mean squared displacement of Np, in Å²:

| Time (ps) | 1200 K | 1370 K | 1540 K |
| --- | --- | --- | --- |
| 0.1 | 0.10 | 0.11 | 0.13 |
| 0.2 | 0.31 | 0.35 | 0.43 |
| 0.3 | 0.51 | 0.59 | 0.75 |
| 0.5 | 0.81 | 0.97 | 1.32 |
| 0.8 | 1.20 | 1.53 | 2.17 |
| 1.1 | 1.53 | 2.03 | 3.01 |
| 1.7 | 2.09 | 2.99 | 4.69 |
| 2.5 | 2.82 | 4.16 | 6.90 |
| 3.8 | 4.16 | 5.78 | 10.25 |
| 5.0 | 5.54 | 7.15 | 13.47 |
| 6.2 | 6.96 | 8.65 | 16.47 |
| 7.5 | 8.60 | 10.05 | 20.28 |
| 8.8 | 10.26 | 11.42 | 24.01 |
| 10.0 | 11.70 | 12.84 | 27.22 |

D is a sixth of the slope between a tenth and four tenths of the run, with an error from resampling the atoms. The table has it in 10⁻⁵ cm²/s, which is a tenth of an Å²/ps.

| Element | 1200 K | 1370 K | 1540 K |
| --- | --- | --- | --- |
| P | 1.27 ± 0.12 | 1.71 ± 0.28 | 3.71 ± 0.47 |
| Cl | 3.88 ± 0.41 | 5.05 ± 0.48 | 9.45 ± 0.80 |
| Np | 1.99 ± 0.30 | 1.91 ± 0.23 | 4.52 ± 0.45 |

### Viscosity

The viscosity is V/kT times the integral of a shear stress's correlation with itself. Five independent shear stresses were followed, each in two halves of the run, and the error is the standard error of those ten. The table has the integral in mPa s against its upper limit.

| Limit (ps) | 1200 K | 1370 K | 1540 K |
| --- | --- | --- | --- |
| 0.2 | 1.11 ± 0.08 | 0.89 ± 0.08 | 0.69 ± 0.05 |
| 0.4 | 1.15 ± 0.12 | 1.02 ± 0.16 | 0.69 ± 0.08 |
| 0.6 | 1.42 ± 0.16 | 1.18 ± 0.24 | 0.70 ± 0.08 |
| 0.8 | 1.55 ± 0.20 | 1.30 ± 0.33 | 0.76 ± 0.10 |
| 1.0 | 1.66 ± 0.25 | 1.41 ± 0.39 | 0.83 ± 0.14 |
| 1.2 | 1.69 ± 0.29 | 1.58 ± 0.45 | 0.79 ± 0.17 |
| 1.4 | 1.80 ± 0.34 | 1.73 ± 0.53 | 0.83 ± 0.21 |
| 1.6 | 1.95 ± 0.35 | 1.82 ± 0.61 | 0.98 ± 0.22 |
| 1.8 | 2.11 ± 0.38 | 1.93 ± 0.67 | 1.09 ± 0.24 |
| 2.0 | 2.19 ± 0.44 | 2.05 ± 0.68 | 1.11 ± 0.27 |
| 2.2 | 2.23 ± 0.44 | 2.14 ± 0.72 | 1.21 ± 0.31 |
| 2.4 | 2.25 ± 0.46 | 2.24 ± 0.74 | 1.35 ± 0.32 |
| 2.6 | 2.17 ± 0.44 | 2.24 ± 0.75 | 1.38 ± 0.36 |
| 2.8 | 2.29 ± 0.48 | 2.27 ± 0.79 | 1.31 ± 0.42 |
| 3.0 | 2.31 ± 0.48 | 2.28 ± 0.84 | 1.32 ± 0.44 |
| 3.2 | 2.39 ± 0.49 | 2.28 ± 0.88 | 1.34 ± 0.46 |
| 3.4 | 2.35 ± 0.52 | 2.32 ± 0.91 | 1.32 ± 0.48 |
| 3.6 | 2.31 ± 0.54 | 2.28 ± 0.93 | 1.28 ± 0.51 |
| 3.8 | 2.31 ± 0.56 | 2.28 ± 0.94 | 1.38 ± 0.52 |
| 4.0 | 2.36 ± 0.55 | 2.20 ± 0.98 | 1.44 ± 0.53 |

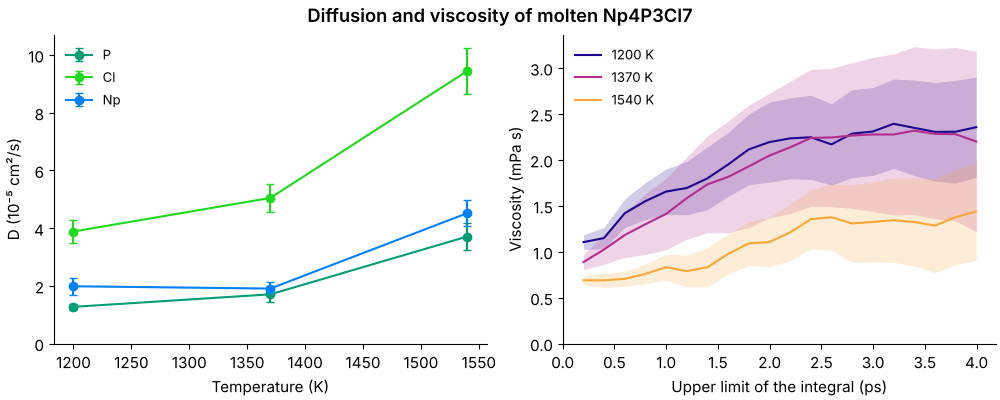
Each element's diffusion coefficient in molten Np4P3Cl7 against temperature (left), and the Green–Kubo integral of its shear stress with its standard error (right). Its noise grows with the limit, so a viscosity is read from the first stretch that rises by under 15%, if there is one, and leaves out any later drift.

Noise grows with the limit, so the value taken is the mean over the first stretch, from 0.6, 1, 1.4 or 2 ps to twice that, in which the integral rises by under 15%. Half that stretch's change is added to its error in quadrature. Failing such a stretch the last is used, and gives only a lower limit if the rise is larger than the error. At 1200 K it is 2.29 ± 0.50 mPa s, from 2 to 4 ps. At 1370 K it is 2.23 ± 0.84 mPa s, from 2 to 4 ps. At 1540 K it is 0.77 ± 0.13 mPa s, from 0.6 to 1.2 ps.
